# Simulated properties of Na2Li2TiSiF12, polymorph S34

The nominal charges in Na2Li2TiSiF12 are Na +1, Li +1, Ti +4, Si +4 and F -1. A structure search gave the polymorphs and their orderings their names. “The learned potential” is the interatomic potential of that search. These logs supplement a report on the compound, whose other calculations supply the inputs that aren't derived here.

S34, an ordered state, as relaxed in r²SCAN+rVV10 with no U, in fractional coordinates:
P31c; a 4.984, b 4.984, c 18.988, α 90.0, β 90.0, γ 120.0
Na 2a 0.000 0.000 0.246
Na 2a 0.000 0.000 0.504
Li 2b 0.333 0.667 0.375
Li 2b 0.333 0.667 0.625
Ti 2b 0.667 0.333 0.376
Si 2b 0.333 0.667 0.126
F 6c 0.983 0.351 0.320
F 6c 0.345 0.392 0.176
F 6c 0.986 0.633 0.431
F 6c 0.656 0.608 0.575
Na has 6 F at 2.27–2.28 Å; Li has 6 F at 1.97–2.02 Å; Ti has 6 F at 1.87 Å; Si has 6 F at 1.70 Å.
By those neighbours, no two Na share an anion; no two Li share an anion; no two Ti share an anion; no two Si share an anion. All the bonds between cations and anions together form a three-dimensional network.

A calculation below may use another cell or other axes, or relax the structure again.

## Thermal expansion and heat capacity of polymorph S34

The phonons here are calculated in the learned interatomic potential that was used for the structure search.

A harmonic crystal doesn't expand. A real one does because its frequencies change with strain, so that straining it can lower the phonons' free energy at the cost of some elastic energy. Two routes are taken. The first expands to first order about the static structure, which gives every direction. The second finds the least of the free energy over several volumes, which also gives the bulk modulus against temperature, but it keeps the static shape of the cell at each volume. Neither includes the change of frequency that the phonons' own amplitudes bring.

### Polymorph S34

The structure (P31c, 36 atoms) was taken from DFT and relaxed again in the learned potential, since phonons need a structure at rest in the forces that are used. Its volume went from 11.345 to 11.533 Å³ per atom, a change of 1.7%, and the furthest that an atom moved within the cell was 0.021 Å. The conventional cell is then a = 4.998, b = 4.998 and c = 19.196 Å, with α = 90.0°, β = 90.0° and γ = 120.0°.

The force constants come from moving each of the 36 atoms of the primitive cell by ±0.02 Å along three axes, in a supercell of 468 atoms whose shortest repeat is 18.0 Å. On a mesh of 12×12×2 wave vectors, which avoids Γ, the frequencies reach 25.19 THz and average 10.09 THz. As interpolated, the lowest is imaginary, at 0.31i THz, and the 0.02% of the modes that are imaginary or under 0.1 THz are left out of every sum.

The softest interpolated modes were calculated again in supercells that hold their wave vectors, which are given in the conventional cell's reciprocal axes.

| q | Atoms in the supercell | Lowest mode as interpolated (THz) | Calculated directly (THz) |
| --- | --- | --- | --- |
| (−1/25, 3/25, 6/25) | 900 | 0.40i | 0.67 |
| (1/8, 0, −1/8) | 288 | 0.30i | 0.71 |

The mesh's modes are spread as follows, per atom of the crystal. Each mode is divided among the elements by their shares of its kinetic energy.

| Frequency (THz) | All | Li | F | Na | Si | Ti |
| --- | --- | --- | --- | --- | --- | --- |
| 0.00 to 0.84 | 0.0056 | 0.0002 | 0.0035 | 0.0006 | 0.0004 | 0.0008 |
| 0.84 to 1.68 | 0.0301 | 0.0011 | 0.0196 | 0.0028 | 0.0019 | 0.0048 |
| 1.68 to 2.52 | 0.1462 | 0.0049 | 0.1012 | 0.0107 | 0.0100 | 0.0194 |
| 2.52 to 3.36 | 0.1597 | 0.0043 | 0.1193 | 0.0159 | 0.0089 | 0.0114 |
| 3.36 to 4.20 | 0.2662 | 0.0028 | 0.2130 | 0.0293 | 0.0080 | 0.0131 |
| 4.20 to 5.04 | 0.0887 | 0.0024 | 0.0556 | 0.0237 | 0.0025 | 0.0045 |
| 5.04 to 5.88 | 0.2461 | 0.0097 | 0.1016 | 0.1285 | 0.0020 | 0.0044 |
| 5.88 to 6.72 | 0.1699 | 0.0064 | 0.0833 | 0.0761 | 0.0009 | 0.0034 |
| 6.72 to 7.56 | 0.1227 | 0.0375 | 0.0502 | 0.0302 | 0.0015 | 0.0032 |
| 7.56 to 8.40 | 0.1786 | 0.0253 | 0.1401 | 0.0042 | 0.0005 | 0.0085 |
| 8.40 to 9.24 | 0.1535 | 0.0130 | 0.1312 | 0.0029 | 0.0001 | 0.0063 |
| 9.24 to 10.08 | 0.1273 | 0.0312 | 0.0882 | 0.0016 | 0.0011 | 0.0053 |
| 10.08 to 10.92 | 0.0878 | 0.0304 | 0.0495 | 0.0013 | 0.0010 | 0.0056 |
| 10.92 to 11.76 | 0.1057 | 0.0327 | 0.0673 | 0.0022 | 0.0008 | 0.0028 |
| 11.76 to 12.60 | 0.1698 | 0.0455 | 0.1224 | 0.0003 | 0.0009 | 0.0006 |
| 12.60 to 13.44 | 0.1080 | 0.0510 | 0.0552 | 0.0006 | 0.0006 | 0.0007 |
| 13.44 to 14.28 | 0.0394 | 0.0006 | 0.0328 | 0.0002 | 0.0057 | 0.0001 |
| 14.28 to 15.12 | 0.1335 | 0.0053 | 0.1193 | 0.0004 | 0.0079 | 0.0005 |
| 15.12 to 15.96 | 0.1755 | 0.0107 | 0.1559 | 0.0005 | 0.0075 | 0.0009 |
| 15.96 to 16.80 | 0.0405 | 0.0025 | 0.0357 | 0.0002 | 0.0019 | 0.0003 |
| 16.80 to 17.64 | 0.0102 | 0.0005 | 0.0057 | 0.0000 | 0.0000 | 0.0040 |
| 17.64 to 18.48 | 0.0550 | 0.0034 | 0.0298 | 0.0001 | 0.0002 | 0.0213 |
| 18.48 to 19.32 | 0.1013 | 0.0047 | 0.0758 | 0.0003 | 0.0006 | 0.0199 |
| 19.32 to 20.16 | 0.0374 | 0.0021 | 0.0199 | 0.0001 | 0.0012 | 0.0141 |
| 20.16 to 20.99 | 0.0723 | 0.0015 | 0.0618 | 0.0002 | 0.0008 | 0.0081 |
| 20.99 to 21.83 | 0.0015 | 0.0001 | 0.0008 | 0.0000 | 0.0001 | 0.0005 |
| 21.83 to 22.67 | 0.0544 | 0.0008 | 0.0208 | 0.0001 | 0.0322 | 0.0005 |
| 22.67 to 23.51 | 0.0521 | 0.0013 | 0.0190 | 0.0001 | 0.0310 | 0.0006 |
| 23.51 to 24.35 | 0.0338 | 0.0008 | 0.0120 | 0.0001 | 0.0203 | 0.0006 |
| 24.35 to 25.19 | 0.0264 | 0.0006 | 0.0091 | 0.0001 | 0.0162 | 0.0004 |

#### Heat capacity and entropy

With x = hν/kT, a mode adds k·x²eˣ/(eˣ − 1)² to the heat capacity, k[x/(eˣ − 1) − ln(1 − e⁻ˣ)] to the entropy, and hν/2 + kT ln(1 − e⁻ˣ) to the free energy. These are averaged over the mesh, and given per atom. The mean square frequency is 137.60 THz², which corresponds to a Debye temperature of (h/k)·√(5⟨ν²⟩/3) = 727 K.

| T (K) | Free energy (meV) | Energy (meV) | Entropy (k) | Cv (k) | Cv (J/(g K)) |
| --- | --- | --- | --- | --- | --- |
| 0 | 62.57 | 62.57 | 0.0000 | 0.0000 | 0.0000 |
| 30 | 62.53 | 62.67 | 0.0549 | 0.1482 | 0.0610 |
| 40 | 62.46 | 62.85 | 0.1142 | 0.2727 | 0.1122 |
| 50 | 62.33 | 63.15 | 0.1894 | 0.4067 | 0.1673 |
| 75 | 61.68 | 64.38 | 0.4178 | 0.7390 | 0.3040 |
| 100 | 60.51 | 66.31 | 0.6727 | 1.0420 | 0.4287 |
| 125 | 58.78 | 68.85 | 0.9346 | 1.3090 | 0.5385 |
| 150 | 56.49 | 71.92 | 1.1942 | 1.5404 | 0.6337 |
| 200 | 50.26 | 79.39 | 1.6904 | 1.9070 | 0.7845 |
| 250 | 41.98 | 88.21 | 2.1458 | 2.1693 | 0.8924 |
| 300 | 31.83 | 97.98 | 2.5588 | 2.3563 | 0.9694 |
| 350 | 19.98 | 108.44 | 2.9327 | 2.4911 | 1.0248 |
| 400 | 6.61 | 119.39 | 3.2721 | 2.5899 | 1.0655 |
| 450 | −8.17 | 130.72 | 3.5816 | 2.6638 | 1.0958 |
| 500 | −24.22 | 142.32 | 3.8653 | 2.7201 | 1.1190 |
| 600 | −59.75 | 166.12 | 4.3687 | 2.7982 | 1.1511 |
| 700 | −99.32 | 190.47 | 4.8041 | 2.8481 | 1.1717 |
| 800 | −142.40 | 215.16 | 5.1867 | 2.8818 | 1.1856 |
| 900 | −188.59 | 240.11 | 5.5276 | 2.9055 | 1.1953 |
| 1000 | −237.57 | 265.22 | 5.8347 | 2.9228 | 1.2024 |

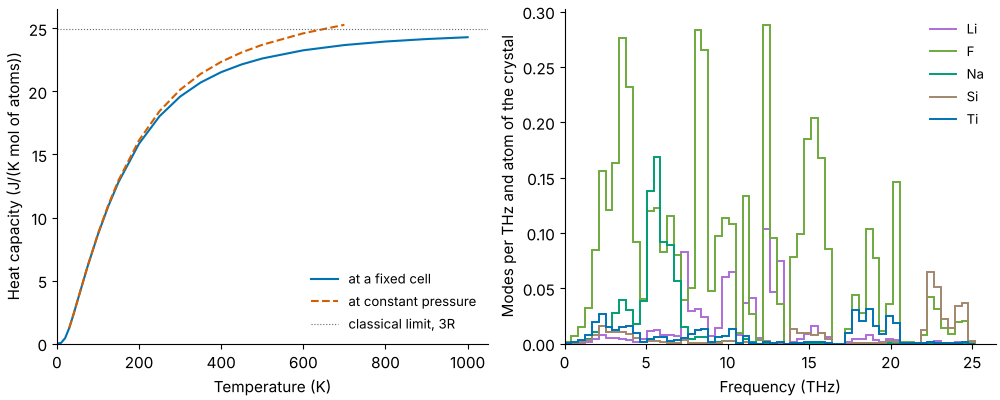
The lattice's heat capacity in S34 (left), and the density of the phonons from which it comes, divided among the elements by their shares of each mode's kinetic energy (right). The curve at constant pressure ends before the strain from warming passes 1.7% in the mean or 3% in one direction.

#### Stiffness

The cell was strained by ±0.6% in each of the six Voigt directions, with shears as engineering strains, and its atoms were relaxed each time. x, y and z are the Cartesian axes in which the conventional cell's unit vectors are a = (1.000, 0.000, 0.000), b = (−0.500, 0.866, 0.000), c = (0.000, 0.000, 1.000). Stresses are in GPa, and positive in tension.

| Strain | xx | yy | zz | yz | xz | xy | Energy (meV/atom) | Largest shift (Å) |
| --- | --- | --- | --- | --- | --- | --- | --- | --- |
| +xx | 0.503 | 0.190 | 0.135 | 0.000 | 0.040 | 0.000 | 0.113 | 0.008 |
| −xx | −0.525 | −0.199 | −0.143 | 0.000 | −0.045 | 0.000 | 0.116 | 0.008 |
| +yy | 0.190 | 0.504 | 0.135 | 0.000 | −0.041 | 0.000 | 0.113 | 0.009 |
| −yy | −0.200 | −0.525 | −0.143 | 0.000 | 0.044 | 0.000 | 0.116 | 0.009 |
| +zz | 0.135 | 0.135 | 0.300 | 0.000 | 0.000 | 0.000 | 0.069 | 0.005 |
| −zz | −0.143 | −0.143 | −0.313 | 0.000 | 0.000 | 0.000 | 0.071 | 0.005 |
| +yz | −0.001 | −0.002 | −0.003 | 0.135 | 0.001 | −0.042 | 0.033 | 0.006 |
| −yz | −0.001 | −0.002 | −0.003 | −0.135 | 0.001 | 0.042 | 0.033 | 0.006 |
| +xz | 0.040 | −0.043 | −0.003 | 0.000 | 0.134 | 0.000 | 0.032 | 0.006 |
| −xz | −0.045 | 0.041 | −0.003 | 0.000 | −0.137 | 0.000 | 0.033 | 0.006 |
| +xy | −0.001 | −0.002 | −0.001 | −0.042 | 0.000 | 0.160 | 0.038 | 0.008 |
| −xy | −0.001 | −0.002 | −0.001 | 0.042 | 0.000 | −0.160 | 0.038 | 0.008 |

Each column of the stiffness is the difference between two such stresses over 0.012. So C₁₁ = (0.503 − (−0.525))/0.012 = 85.7 GPa. Making the matrix symmetric and giving it the relaxed structure's symmetry changes no entry by more than 0.1 GPa.

| C (GPa) | xx | yy | zz | yz | xz | xy |
| --- | --- | --- | --- | --- | --- | --- |
| xx | 85.7 | 32.5 | 23.2 | 0.0 | 7.1 | 0.0 |
| yy | 32.5 | 85.7 | 23.2 | 0.0 | −7.1 | 0.0 |
| zz | 23.2 | 23.2 | 51.1 | 0.0 | 0.0 | 0.0 |
| yz | 0.0 | 0.0 | 0.0 | 22.5 | 0.0 | −7.1 |
| xz | 7.1 | −7.1 | 0.0 | 0.0 | 22.5 | 0.0 |
| xy | 0.0 | 0.0 | 0.0 | −7.1 | 0.0 | 26.6 |

Its least eigenvalue is 17.2 GPa, so it resists every strain. Its inverse is the compliance S, and one over the sum of S's upper left nine entries is the static bulk modulus under even pressure, 38.9 GPa.

#### Grüneisen parameters

The force constants were calculated again in each of the twelve strained cells. A mode with eigenvector e and angular frequency ω then has γᵢ = −⟨e|∂D/∂εᵢ|e⟩/(2ω²) = −∂ln ω/∂εᵢ, where D is the dynamical matrix, and its volume parameter is the mean of γ along x, y and z. The optical modes at Γ are these. Each tensor is given the relaxed structure's symmetry, since a supercell can have less. Modes within 0.005 THz share their mean. No separate long-range electric term is added to the phonons, so the splitting of longitudinal from transverse optical modes is missing at Γ and rough near it.

| Mode | THz | Mostly | γ xx | γ yy | γ zz | γ volume |
| --- | --- | --- | --- | --- | --- | --- |
| 4 | 1.32 | F 64% | 2.27 | 2.27 | 3.84 | 2.79 |
| 5 | 1.32 | F 64% | 2.27 | 2.27 | 3.84 | 2.79 |
| 6 | 1.38 | F 70% | 2.09 | 2.09 | 3.85 | 2.68 |
| 7 | 1.39 | F 70% | 2.09 | 2.09 | 3.85 | 2.68 |
| 8 | 1.97 | F 63% | 1.34 | 1.34 | 3.89 | 2.19 |
| 9 | 2.01 | F 74% | 1.93 | 1.93 | 4.01 | 2.62 |
| 10 | 2.01 | F 74% | 1.93 | 1.93 | 4.01 | 2.62 |
| 11 | 2.02 | F 71% | 1.86 | 1.86 | 2.19 | 1.97 |
| 12 | 2.81 | F 74% | 1.40 | 1.40 | 3.02 | 1.94 |
| 13 | 3.64 | F 88% | 2.10 | 2.10 | 0.25 | 1.49 |
| 14 | 3.64 | F 88% | 2.10 | 2.10 | 0.25 | 1.49 |
| 15 | 3.72 | F 92% | 2.10 | 2.10 | 0.48 | 1.56 |
| 16 | 3.72 | F 92% | 2.10 | 2.10 | 0.48 | 1.56 |
| 17 | 3.79 | F 78% | 1.17 | 1.17 | −0.66 | 0.56 |
| 18 | 4.01 | F 93% | 1.32 | 1.32 | 0.92 | 1.19 |
| 19 | 4.01 | F 93% | 1.32 | 1.32 | 0.92 | 1.19 |
| 20 | 4.06 | F 98% | 1.31 | 1.31 | 0.73 | 1.11 |
| 21 | 4.06 | F 98% | 1.31 | 1.31 | 0.73 | 1.11 |
| 22 | 4.19 | F 89% | 2.11 | 2.11 | 0.50 | 1.57 |
| 23 | 4.85 | F 80% | 1.10 | 1.10 | −0.03 | 0.72 |
| 24 | 4.98 | Na 62% | 1.62 | 1.62 | 2.47 | 1.90 |
| 25 | 4.98 | Na 62% | 1.62 | 1.62 | 2.47 | 1.90 |
| 26 | 5.14 | F 88% | 1.98 | 1.98 | 1.34 | 1.76 |
| 27 | 5.23 | Na 51% | 1.83 | 1.83 | 2.41 | 2.02 |
| 28 | 5.23 | Na 52% | 1.83 | 1.83 | 2.41 | 2.02 |
| 29 | 5.24 | Na 81% | 1.89 | 1.89 | 3.10 | 2.30 |
| 30 | 5.24 | Na 81% | 1.89 | 1.89 | 3.10 | 2.30 |
| 31 | 5.52 | Na 79% | 2.24 | 2.24 | 3.52 | 2.67 |
| 32 | 5.52 | Na 79% | 2.24 | 2.24 | 3.52 | 2.67 |
| 33 | 5.76 | Li 47% | 1.70 | 1.70 | 0.68 | 1.36 |
| 34 | 5.97 | Li 52% | 1.85 | 1.85 | 0.27 | 1.32 |
| 35 | 6.23 | F 67% | 2.35 | 2.35 | 2.22 | 2.31 |
| 36 | 6.23 | F 67% | 2.35 | 2.35 | 2.22 | 2.31 |
| 37 | 6.29 | F 62% | 2.39 | 2.39 | 2.47 | 2.42 |
| 38 | 6.29 | F 62% | 2.39 | 2.39 | 2.47 | 2.42 |
| 39 | 6.53 | Na 52% | 0.95 | 0.95 | 0.42 | 0.77 |
| 40 | 6.72 | F 86% | 0.85 | 0.85 | 0.56 | 0.75 |
| 41 | 6.94 | F 47% | 2.78 | 2.78 | 2.10 | 2.55 |
| 42 | 7.01 | F 47% | 2.48 | 2.48 | 2.01 | 2.32 |
| 43 | 7.12 | Na 47% | 2.07 | 2.07 | 1.25 | 1.80 |
| 44 | 7.41 | Li 83% | 2.17 | 2.17 | 0.11 | 1.48 |
| 45 | 7.49 | Na 76% | 2.14 | 2.14 | 1.77 | 2.02 |
| 46 | 7.78 | Li 56% | 2.37 | 2.37 | 1.16 | 1.96 |
| 47 | 8.04 | F 98% | 0.91 | 0.91 | 0.20 | 0.67 |
| 48 | 8.04 | F 98% | 0.91 | 0.91 | 0.20 | 0.67 |
| 49 | 8.06 | F 99% | 0.93 | 0.93 | 0.23 | 0.70 |
| 50 | 8.06 | F 99% | 0.93 | 0.93 | 0.23 | 0.70 |
| 51 | 8.48 | F 82% | 0.29 | 0.29 | 0.21 | 0.26 |
| 52 | 8.48 | F 82% | 0.29 | 0.29 | 0.21 | 0.26 |
| 53 | 8.50 | F 82% | 0.32 | 0.32 | 0.25 | 0.30 |
| 54 | 8.50 | F 82% | 0.32 | 0.32 | 0.25 | 0.30 |
| 55 | 8.96 | F 99% | 0.40 | 0.40 | 0.54 | 0.44 |
| 56 | 8.97 | F 98% | 0.45 | 0.45 | 0.60 | 0.50 |
| 57 | 9.94 | F 65% | 2.20 | 2.20 | 0.28 | 1.56 |
| 58 | 10.07 | F 70% | 2.11 | 2.11 | 0.26 | 1.49 |
| 59 | 10.26 | F 83% | 1.03 | 1.03 | 0.84 | 0.97 |
| 60 | 10.26 | F 83% | 1.03 | 1.03 | 0.84 | 0.97 |
| 61 | 10.26 | F 83% | 1.03 | 1.03 | 0.84 | 0.97 |
| 62 | 10.26 | F 83% | 1.03 | 1.03 | 0.84 | 0.97 |
| 63 | 10.54 | Li 86% | 3.38 | 3.38 | 0.44 | 2.40 |
| 64 | 10.54 | Li 86% | 3.38 | 3.38 | 0.44 | 2.40 |
| 65 | 10.54 | Li 86% | 3.38 | 3.38 | 0.44 | 2.40 |
| 66 | 10.55 | Li 86% | 3.38 | 3.38 | 0.44 | 2.40 |
| 67 | 10.64 | F 95% | 1.04 | 1.04 | 0.59 | 0.89 |
| 68 | 10.66 | F 95% | 1.03 | 1.03 | 0.57 | 0.88 |
| 69 | 12.30 | F 87% | 0.68 | 0.68 | 0.24 | 0.54 |
| 70 | 12.31 | F 86% | 0.68 | 0.68 | 0.24 | 0.54 |
| 71 | 12.31 | F 98% | 0.43 | 0.43 | 0.22 | 0.36 |
| 72 | 12.31 | F 98% | 0.43 | 0.43 | 0.22 | 0.36 |
| 73 | 12.35 | Li 78% | 2.11 | 2.11 | 0.46 | 1.56 |
| 74 | 12.35 | Li 78% | 2.11 | 2.11 | 0.46 | 1.56 |
| 75 | 12.36 | Li 68% | 1.88 | 1.88 | 0.43 | 1.39 |
| 76 | 12.36 | Li 68% | 1.88 | 1.88 | 0.43 | 1.39 |
| 77 | 12.88 | F 99% | 0.65 | 0.65 | 0.21 | 0.50 |
| 78 | 12.88 | F 99% | 0.65 | 0.65 | 0.21 | 0.50 |
| 79 | 14.35 | F 84% | 0.57 | 0.57 | −0.06 | 0.36 |
| 80 | 14.58 | F 88% | 0.60 | 0.60 | 0.02 | 0.41 |
| 81 | 14.80 | F 87% | 0.41 | 0.41 | 0.28 | 0.37 |
| 82 | 14.80 | F 87% | 0.41 | 0.41 | 0.28 | 0.37 |
| 83 | 14.83 | F 86% | 0.39 | 0.39 | 0.28 | 0.35 |
| 84 | 14.83 | F 86% | 0.39 | 0.39 | 0.28 | 0.35 |
| 85 | 14.89 | F 93% | 0.53 | 0.53 | 0.38 | 0.48 |
| 86 | 14.89 | F 93% | 0.53 | 0.53 | 0.38 | 0.48 |
| 87 | 14.91 | F 92% | 0.50 | 0.50 | 0.38 | 0.46 |
| 88 | 14.91 | F 93% | 0.50 | 0.50 | 0.38 | 0.46 |
| 89 | 15.34 | F 86% | 0.34 | 0.34 | 0.48 | 0.39 |
| 90 | 15.34 | F 86% | 0.34 | 0.34 | 0.48 | 0.39 |
| 91 | 15.35 | F 86% | 0.34 | 0.34 | 0.48 | 0.39 |
| 92 | 15.35 | F 86% | 0.34 | 0.34 | 0.48 | 0.39 |
| 93 | 17.40 | F 54% | 0.42 | 0.42 | 0.40 | 0.42 |
| 94 | 17.40 | F 54% | 0.42 | 0.42 | 0.40 | 0.42 |
| 95 | 17.40 | F 54% | 0.42 | 0.42 | 0.40 | 0.42 |
| 96 | 17.40 | F 54% | 0.42 | 0.42 | 0.40 | 0.42 |
| 97 | 18.81 | F 100% | 0.38 | 0.38 | 0.34 | 0.37 |
| 98 | 18.90 | F 100% | 0.37 | 0.37 | 0.25 | 0.33 |
| 99 | 19.73 | F 50% | 0.60 | 0.60 | −0.06 | 0.38 |
| 100 | 20.18 | F 100% | 0.31 | 0.31 | 0.28 | 0.30 |
| 101 | 20.19 | F 100% | 0.31 | 0.31 | 0.28 | 0.30 |
| 102 | 22.10 | F 50% | 0.56 | 0.56 | 0.15 | 0.42 |
| 103 | 22.12 | Si 59% | 0.28 | 0.28 | 0.28 | 0.28 |
| 104 | 22.12 | Si 59% | 0.28 | 0.28 | 0.28 | 0.28 |
| 105 | 22.12 | Si 59% | 0.28 | 0.28 | 0.28 | 0.28 |
| 106 | 22.12 | Si 59% | 0.28 | 0.28 | 0.28 | 0.28 |
| 107 | 24.52 | Si 52% | 0.42 | 0.42 | 0.06 | 0.30 |
| 108 | 25.34 | Si 61% | 0.42 | 0.42 | 0.17 | 0.34 |

Over the whole mesh, with the branches numbered by frequency at each wave vector:

| Branch | Range (THz) | Mean γ | Its standard deviation | Heat capacity at 300 K (k) | Mostly |
| --- | --- | --- | --- | --- | --- |
| 1 | 0.31i to 2.38 | 0.64 | 1.19 | 0.973 | F 65% |
| 2 | 0.41 to 2.51 | 0.71 | 0.82 | 0.993 | F 67% |
| 3 | 0.66 to 2.58 | 0.70 | 0.73 | 0.991 | F 67% |
| 4 | 0.90 to 2.63 | 0.71 | 0.57 | 0.990 | F 68% |
| 5 | 1.09 to 2.69 | 0.75 | 0.53 | 0.989 | F 71% |
| 6 | 1.52 to 2.75 | 0.87 | 0.51 | 0.988 | F 70% |
| 7 | 1.61 to 2.81 | 1.02 | 0.57 | 0.987 | F 76% |
| 8 | 1.70 to 2.90 | 1.09 | 0.55 | 0.986 | F 76% |
| 9 | 1.93 to 3.20 | 1.04 | 0.53 | 0.983 | F 73% |
| 10 | 2.01 to 3.24 | 1.13 | 0.46 | 0.981 | F 74% |
| 11 | 2.36 to 3.31 | 1.20 | 0.38 | 0.980 | F 73% |
| 12 | 2.61 to 3.44 | 1.31 | 0.33 | 0.979 | F 73% |
| 13 | 3.17 to 3.66 | 1.29 | 0.23 | 0.975 | F 78% |
| 14 | 3.23 to 3.67 | 1.35 | 0.18 | 0.974 | F 83% |
| 15 | 3.30 to 3.69 | 1.31 | 0.15 | 0.974 | F 86% |
| 16 | 3.37 to 3.74 | 1.36 | 0.19 | 0.973 | F 79% |
| 17 | 3.45 to 3.91 | 1.33 | 0.17 | 0.971 | F 73% |
| 18 | 3.54 to 4.01 | 1.42 | 0.16 | 0.970 | F 76% |
| 19 | 3.59 to 4.07 | 1.34 | 0.17 | 0.969 | F 82% |
| 20 | 3.72 to 4.11 | 1.33 | 0.15 | 0.968 | F 84% |
| 21 | 3.83 to 4.21 | 1.49 | 0.30 | 0.966 | F 81% |
| 22 | 3.87 to 4.28 | 1.68 | 0.24 | 0.964 | F 76% |
| 23 | 3.94 to 4.86 | 1.86 | 0.25 | 0.961 | F 72% |
| 24 | 4.12 to 4.94 | 2.07 | 0.25 | 0.959 | F 74% |
| 25 | 4.62 to 5.14 | 1.53 | 0.21 | 0.949 | Na 50% |
| 26 | 4.69 to 5.18 | 1.55 | 0.35 | 0.947 | F 46% |
| 27 | 4.95 to 5.31 | 1.68 | 0.31 | 0.945 | Na 47% |
| 28 | 5.09 to 5.43 | 1.76 | 0.34 | 0.943 | F 47% |
| 29 | 5.30 to 5.53 | 1.94 | 0.25 | 0.940 | Na 57% |
| 30 | 5.36 to 5.58 | 2.10 | 0.23 | 0.938 | Na 59% |
| 31 | 5.48 to 5.69 | 2.14 | 0.23 | 0.936 | Na 59% |
| 32 | 5.50 to 5.75 | 2.05 | 0.32 | 0.935 | Na 53% |
| 33 | 5.69 to 5.85 | 2.20 | 0.24 | 0.932 | Na 52% |
| 34 | 5.78 to 5.97 | 2.25 | 0.23 | 0.930 | Na 50% |
| 35 | 5.85 to 6.21 | 2.38 | 0.27 | 0.928 | Na 49% |
| 36 | 5.93 to 6.23 | 2.57 | 0.31 | 0.926 | Na 51% |
| 37 | 6.16 to 6.56 | 2.60 | 0.28 | 0.919 | F 49% |
| 38 | 6.25 to 6.64 | 2.47 | 0.45 | 0.917 | F 52% |
| 39 | 6.35 to 6.67 | 2.23 | 0.37 | 0.915 | F 54% |
| 40 | 6.37 to 6.76 | 2.17 | 0.37 | 0.914 | F 53% |
| 41 | 6.69 to 6.96 | 2.24 | 0.24 | 0.908 | F 59% |
| 42 | 6.73 to 7.07 | 2.42 | 0.13 | 0.906 | F 55% |
| 43 | 6.97 to 7.56 | 1.49 | 0.27 | 0.893 | Li 50% |
| 44 | 7.03 to 7.58 | 1.54 | 0.35 | 0.891 | Li 46% |
| 45 | 7.34 to 8.03 | 1.01 | 0.37 | 0.883 | F 47% |
| 46 | 7.46 to 8.05 | 1.01 | 0.37 | 0.881 | F 47% |
| 47 | 8.04 to 8.32 | 0.85 | 0.22 | 0.869 | F 81% |
| 48 | 8.06 to 8.34 | 0.86 | 0.25 | 0.868 | F 81% |
| 49 | 8.06 to 8.39 | 0.81 | 0.09 | 0.865 | F 91% |
| 50 | 8.08 to 8.41 | 0.85 | 0.09 | 0.865 | F 90% |
| 51 | 8.26 to 8.51 | 1.00 | 0.28 | 0.863 | F 83% |
| 52 | 8.27 to 8.53 | 1.00 | 0.30 | 0.862 | F 82% |
| 53 | 8.43 to 8.71 | 0.54 | 0.29 | 0.857 | F 86% |
| 54 | 8.47 to 8.72 | 0.55 | 0.29 | 0.856 | F 86% |
| 55 | 8.60 to 8.96 | 0.70 | 0.40 | 0.852 | F 89% |
| 56 | 8.63 to 8.96 | 0.73 | 0.37 | 0.852 | F 89% |
| 57 | 9.00 to 9.95 | 1.17 | 0.15 | 0.829 | F 75% |
| 58 | 9.03 to 10.03 | 1.10 | 0.16 | 0.828 | F 77% |
| 59 | 9.47 to 10.23 | 0.87 | 0.18 | 0.820 | F 84% |
| 60 | 9.49 to 10.24 | 0.89 | 0.20 | 0.820 | F 83% |
| 61 | 9.67 to 10.26 | 1.78 | 0.45 | 0.810 | Li 54% |
| 62 | 9.68 to 10.26 | 1.75 | 0.45 | 0.809 | Li 52% |
| 63 | 9.96 to 10.53 | 1.47 | 0.48 | 0.804 | F 60% |
| 64 | 9.97 to 10.54 | 1.49 | 0.47 | 0.803 | F 58% |
| 65 | 10.59 to 11.20 | 0.91 | 0.16 | 0.774 | F 78% |
| 66 | 10.62 to 11.22 | 0.91 | 0.19 | 0.773 | F 78% |
| 67 | 10.70 to 11.46 | 1.17 | 0.31 | 0.767 | F 49% |
| 68 | 10.72 to 11.48 | 1.16 | 0.31 | 0.766 | F 50% |
| 69 | 12.14 to 12.34 | 0.94 | 0.39 | 0.733 | F 67% |
| 70 | 12.16 to 12.36 | 0.92 | 0.40 | 0.733 | F 68% |
| 71 | 12.23 to 12.42 | 0.93 | 0.44 | 0.730 | F 63% |
| 72 | 12.23 to 12.43 | 0.94 | 0.44 | 0.730 | F 62% |
| 73 | 12.36 to 12.54 | 0.67 | 0.20 | 0.725 | F 86% |
| 74 | 12.36 to 12.58 | 0.65 | 0.20 | 0.724 | F 87% |
| 75 | 12.39 to 12.95 | 0.97 | 0.27 | 0.715 | F 66% |
| 76 | 12.41 to 13.01 | 0.96 | 0.25 | 0.714 | F 68% |
| 77 | 12.77 to 13.26 | 1.36 | 0.24 | 0.702 | Li 64% |
| 78 | 12.81 to 13.37 | 1.32 | 0.19 | 0.698 | Li 60% |
| 79 | 14.20 to 14.38 | 0.30 | 0.03 | 0.660 | F 83% |
| 80 | 14.25 to 14.53 | 0.31 | 0.04 | 0.658 | F 84% |
| 81 | 14.45 to 14.87 | 0.36 | 0.01 | 0.645 | F 90% |
| 82 | 14.47 to 14.88 | 0.36 | 0.01 | 0.644 | F 90% |
| 83 | 14.79 to 15.19 | 0.37 | 0.02 | 0.632 | F 90% |
| 84 | 14.82 to 15.22 | 0.36 | 0.02 | 0.631 | F 90% |
| 85 | 14.89 to 15.50 | 0.49 | 0.02 | 0.624 | F 91% |
| 86 | 14.90 to 15.51 | 0.48 | 0.03 | 0.623 | F 91% |
| 87 | 14.91 to 15.61 | 0.48 | 0.04 | 0.618 | F 88% |
| 88 | 14.92 to 15.65 | 0.50 | 0.04 | 0.616 | F 87% |
| 89 | 15.36 to 15.98 | 0.44 | 0.02 | 0.605 | F 89% |
| 90 | 15.36 to 16.00 | 0.46 | 0.02 | 0.602 | F 89% |
| 91 | 15.37 to 16.25 | 0.45 | 0.02 | 0.596 | F 87% |
| 92 | 15.39 to 16.32 | 0.46 | 0.02 | 0.594 | F 88% |
| 93 | 17.42 to 18.25 | 0.40 | 0.01 | 0.527 | F 55% |
| 94 | 17.42 to 18.32 | 0.40 | 0.01 | 0.526 | F 55% |
| 95 | 17.46 to 18.89 | 0.39 | 0.02 | 0.503 | F 62% |
| 96 | 17.47 to 18.92 | 0.39 | 0.02 | 0.501 | F 63% |
| 97 | 18.80 to 19.21 | 0.36 | 0.01 | 0.491 | F 86% |
| 98 | 18.83 to 19.33 | 0.37 | 0.01 | 0.488 | F 81% |
| 99 | 19.34 to 20.27 | 0.35 | 0.02 | 0.456 | F 57% |
| 100 | 19.58 to 20.30 | 0.34 | 0.03 | 0.451 | F 67% |
| 101 | 20.18 to 20.37 | 0.31 | 0.01 | 0.445 | F 92% |
| 102 | 20.22 to 21.60 | 0.33 | 0.03 | 0.441 | F 80% |
| 103 | 22.12 to 22.68 | 0.28 | 0.00 | 0.377 | Si 59% |
| 104 | 22.14 to 22.75 | 0.28 | 0.00 | 0.376 | Si 59% |
| 105 | 22.20 to 23.60 | 0.28 | 0.00 | 0.360 | Si 60% |
| 106 | 22.28 to 23.84 | 0.28 | 0.01 | 0.357 | Si 59% |
| 107 | 23.67 to 24.61 | 0.28 | 0.01 | 0.325 | Si 61% |
| 108 | 23.87 to 25.19 | 0.29 | 0.01 | 0.320 | Si 61% |

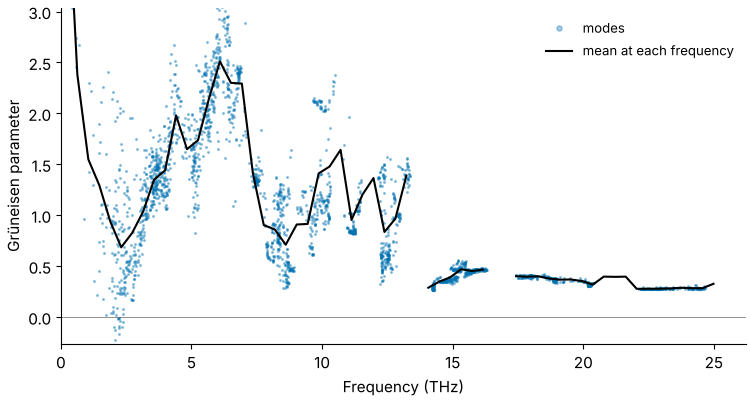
The volume Grüneisen parameters of 2,500 modes of S34 picked at random from the mesh, of which 6 lie outside the plot. A positive one softens as the crystal swells. Modes with a negative one hold 0.6% of the heat capacity at 300 K.

#### Expansion to first order

Warming at a fixed cell builds up a thermal pressure, positive in compression, whose slope with temperature is Σ c·γᵢ/V over the modes, where c is a mode's heat capacity. Letting the cell yield turns that into α = S·Σ c·γ/V. At 300 K, Cv = 2.3563 k per atom and V = 11.533 Å³ per atom, so Cv/V = 2.8207 MPa/K.

| Direction | γ, weighted by heat capacity | Thermal pressure's slope (MPa/K) | α (10⁻⁶/K) |
| --- | --- | --- | --- |
| xx | 1.328 | 3.746 | 27.07 |
| yy | 1.328 | 3.746 | 27.07 |
| zz | 0.872 | 2.460 | 23.60 |
| yz | 0.000 | 0.000 | 0.00 |
| xz | 0.000 | 0.000 | 0.00 |
| xy | 0.000 | 0.000 | 0.00 |

The first three add up to a volume coefficient of 77.7×10⁻⁶/K, and the shears are engineering strains. The tensor's principal values are 23.6, 27.1, 27.1×10⁻⁶/K. Zero-point motion alone swells the static cell by 1.63% in volume. The heat capacity at constant pressure adds T·V·α·C·α, which is 0.0654 k per atom at 300 K.

| T (K) | γ = αBV/Cv | α along a (10⁻⁶/K) | along b | along c | α volume | Volume over the static one (%) | Cp (J/(K mol of atoms)) |
| --- | --- | --- | --- | --- | --- | --- | --- |
| 30 | 1.114 | 1.19 | 1.19 | 2.71 | 5.08 | 1.635 | 1.233 |
| 40 | 1.146 | 2.62 | 2.62 | 4.37 | 9.62 | 1.643 | 2.268 |
| 50 | 1.205 | 4.34 | 4.34 | 6.40 | 15.08 | 1.655 | 3.385 |
| 75 | 1.288 | 8.83 | 8.83 | 11.64 | 29.31 | 1.711 | 6.163 |
| 100 | 1.288 | 12.90 | 12.90 | 15.53 | 41.33 | 1.799 | 8.712 |
| 125 | 1.257 | 16.30 | 16.30 | 18.07 | 50.66 | 1.915 | 10.976 |
| 150 | 1.219 | 19.04 | 19.04 | 19.74 | 57.81 | 2.051 | 12.954 |
| 200 | 1.152 | 22.95 | 22.95 | 21.75 | 67.64 | 2.367 | 16.126 |
| 250 | 1.104 | 25.43 | 25.43 | 22.89 | 73.76 | 2.721 | 18.442 |
| 300 | 1.072 | 27.07 | 27.07 | 23.60 | 77.74 | 3.101 | 20.135 |
| 350 | 1.049 | 28.18 | 28.18 | 24.09 | 80.45 | 3.497 | 21.393 |
| 400 | 1.033 | 28.96 | 28.96 | 24.43 | 82.35 | 3.904 | 22.351 |
| 450 | 1.021 | 29.53 | 29.53 | 24.68 | 83.74 | 4.319 | 23.100 |
| 500 | 1.012 | 29.95 | 29.95 | 24.86 | 84.77 | 4.741 | 23.702 |
| 600 | 1.000 | 30.53 | 30.53 | 25.11 | 86.18 | 5.596 | 24.614 |
| 700 | 0.993 | 30.89 | 30.89 | 25.27 | 87.06 | 6.462 | 25.288 |

Under 30 K the mesh is too coarse for the few modes that count. By 800 K the strain from warming has passed 1.7% in the mean or 3% in one direction, and a theory of first order gives no value.

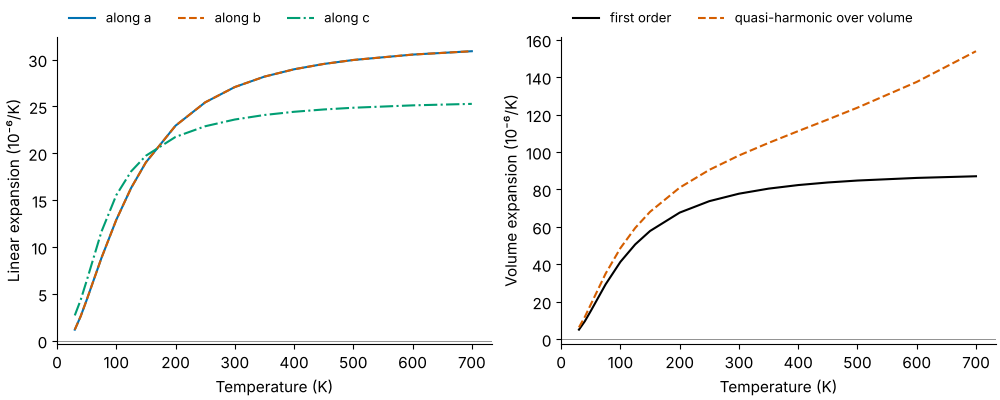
The coefficients of thermal expansion of S34, along the conventional cell's axes to first order (left) and of its volume (right). The first-order curves end before the strain from warming passes 1.7% in the mean or 3% in one direction. The quasi-harmonic curve ends where its least free energy leaves the volumes in the fit, or at 1,000 K.

#### The quasi-harmonic approximation over volume

At each of these volumes the cell's shape and the atoms were relaxed in the static potential, and the phonons were calculated again. Energies are in meV per atom, the static one being measured from the static minimum.

| Change (%) | Volume (Å³/atom) | Static energy | Static pressure (GPa) | Lowest mode (THz) | Mean (THz) | Phonons' free energy at 0 K | 300 K | 600 K | 900 K | In the fit |
| --- | --- | --- | --- | --- | --- | --- | --- | --- | --- | --- |
| −3.5 | 11.130 | 1.86 | 1.536 | 0.31i | 10.358 | 64.26 | 34.92 | −54.21 | −180.47 | yes |
| −2.0 | 11.303 | 0.59 | 0.833 | 0.31i | 10.237 | 63.51 | 33.58 | −56.61 | −183.98 | yes |
| −1.0 | 11.418 | 0.14 | 0.402 | 0.31i | 10.160 | 63.03 | 32.69 | −58.20 | −186.30 | yes |
| 0.0 | 11.533 | 0.00 | 0.000 | 0.31i | 10.086 | 62.57 | 31.83 | −59.76 | −188.59 | yes |
| 1.0 | 11.649 | 0.14 | −0.376 | 0.32i | 10.014 | 62.12 | 30.96 | −61.32 | −190.88 | yes |
| 2.0 | 11.764 | 0.53 | −0.727 | 0.31i | 9.942 | 61.68 | 30.09 | −62.91 | −193.23 | yes |
| 3.5 | 11.937 | 1.58 | −1.209 | 0.33i | 9.838 | 61.03 | 28.77 | −65.32 | −196.78 | yes |
| 5.0 | 12.110 | 3.13 | −1.639 | 0.34i | 9.737 | 60.40 | 27.44 | −67.76 | −200.37 | yes |
| 7.0 | 12.341 | 5.86 | −2.144 | 0.36i | 9.613 | 59.64 | 25.76 | −70.87 | −204.95 | yes |
| 9.5 | 12.629 | 10.21 | −2.682 | 0.37i | 9.469 | 58.74 | 23.66 | −74.77 | −210.71 | yes |

Modes that are imaginary or under 0.1 THz are left out of the sums, and take their entropy with them. So the fit uses the longest run of volumes round the static one in which a real lowest mode keeps a third of its frequency, the share that is left out changes by under 0.05%, the cell relaxed, and the results lie on smooth curves.

The static energy is fitted by a third-order Birch–Murnaghan curve, which gives the calculated pressures within 0.01 GPa, and the phonons' free energy by a parabola, which misses it at 300 K by at most 0.036 meV per atom. Their sum F is least at the equilibrium volume. There B = V·∂²F/∂V², α = (∂s/∂V)/B with s the entropy, and Cp = Cv + T·V·B·α².

| T (K) | Volume (Å³/atom) | B (GPa) | α volume (10⁻⁶/K) | The same to first order | Cp (J/(K mol of atoms)) |
| --- | --- | --- | --- | --- | --- |
| 0 | 11.7252 | 36.9 | 0.0 | 0.0 | 0.000 |
| 50 | 11.7285 | 36.7 | 18.6 | 15.1 | 3.527 |
| 75 | 11.7368 | 36.4 | 35.0 | 29.3 | 6.368 |
| 100 | 11.7488 | 36.1 | 48.7 | 41.3 | 8.942 |
| 125 | 11.7649 | 35.6 | 59.5 | 50.7 | 11.216 |
| 150 | 11.7836 | 35.2 | 68.1 | 57.8 | 13.198 |
| 200 | 11.8279 | 34.2 | 81.0 | 67.6 | 16.377 |
| 250 | 11.8788 | 33.1 | 90.5 | 73.8 | 18.708 |
| 300 | 11.9351 | 32.0 | 98.2 | 77.7 | 20.428 |
| 350 | 11.9958 | 30.9 | 104.9 | 80.4 | 21.729 |
| 400 | 12.0610 | 29.8 | 111.2 | 82.4 | 22.748 |
| 450 | 12.1300 | 28.6 | 117.4 | 83.7 | 23.578 |
| 500 | 12.2034 | 27.5 | 123.7 | 84.8 | 24.284 |
| 600 | 12.3635 | 25.1 | 137.5 | 86.2 | 25.489 |
| 700 | 12.5445 | 22.6 | 153.9 | 87.1 | 26.604 |

By 800 K the least free energy has left the volumes in the fit, and no value is given.

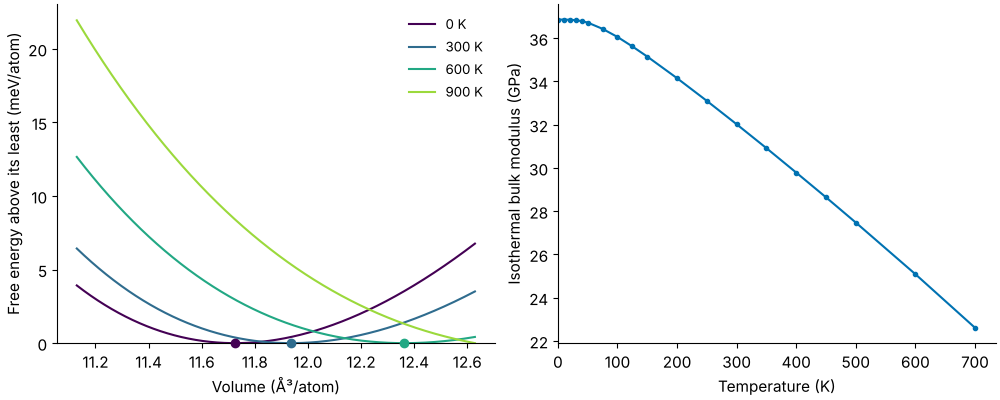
The fitted quasi-harmonic free energy of S34 against volume, each curve measured from its own lowest value, with a dot on each minimum that lies inside the range (left). The bulk modulus is the curvature at the minimum (right).

#### Error bars

The first-order calculation was repeated with a supercell of 324 atoms, a mesh of 10×10×2 and strains of ±1.0%. Its lowest mode is 0.06i THz. At 300 K the two runs give the following.

| Run | α along a (10⁻⁶/K) | along b | along c | α volume | γ = αBV/Cv | Static B (GPa) | Cp (J/(K mol of atoms)) | Entropy (J/(K mol of atoms)) |
| --- | --- | --- | --- | --- | --- | --- | --- | --- |
| Main | 27.07 | 27.07 | 23.60 | 77.74 | 1.07 | 38.88 | 20.13 | 21.27 |
| Repeated | 27.02 | 27.02 | 23.53 | 77.56 | 1.07 | 38.89 | 20.13 | 21.23 |

The fit over volume was repeated without an outer volume.

| Fit | B (GPa) | α volume (10⁻⁶/K) |
| --- | --- | --- |
| All volumes | 32.02 | 98.15 |
| Without the smallest | 32.04 | 98.14 |
| Without the largest | 31.83 | 99.31 |

| Value | Source | Arithmetic | Change |
| --- | --- | --- | --- |
| Volume expansion, first order (10⁻⁶/K) | supercell, mesh and strain | 77.56 − 77.74 | −0.18 |
| Volume expansion, first order (10⁻⁶/K) | the two theories | 98.15 − 77.74 | 20.41 |
| Volume expansion, quasi-harmonic over volume (10⁻⁶/K) | the two theories | 77.74 − 98.15 | −20.41 |
| Volume expansion, quasi-harmonic over volume (10⁻⁶/K) | the fit's range | 99.31 − 98.15 | 1.16 |
| Grüneisen parameter, αBV/Cv | supercell, mesh and strain | 1.07 − 1.07 | 0.00 |
| Grüneisen parameter, αBV/Cv | the two theories | 20.41 × 0.0138, which is BV/Cv in 10⁶ K | 0.28 |
| Cp (J/(K mol of atoms)) | supercell, mesh and strain | 20.13 − 20.13 | 0.00 |
| Cp (J/(K mol of atoms)) | the expansion's bar | 2 × 20.41/77.74 × 0.54, which is Cp − Cv | 0.28 |
| Vibrational entropy (J/(K mol of atoms)) | supercell, mesh and strain | 21.23 − 21.27 | −0.04 |
| Static bulk modulus (GPa) | supercell, mesh and strain | 38.89 − 38.88 | 0.01 |
| Bulk modulus, quasi-harmonic over volume (GPa) | the fit's range | 31.83 − 32.02 | −0.19 |

A value's bar is the root of the sum of the squares of its changes, and at least one in the last place that is printed.

### The polymorph's values

| At 300 K | Value | Error bar | The bar covers |
| --- | --- | --- | --- |
| Volume expansion, first order (10⁻⁶/K) | 77.7 | ±20.4 | supercell, mesh and strain; the two theories |
| Volume expansion, quasi-harmonic over volume (10⁻⁶/K) | 98.2 | ±20.4 | the two theories; the fit's range |
| Grüneisen parameter, αBV/Cv | 1.07 | ±0.28 | supercell, mesh and strain; the two theories |
| Cp (J/(K mol of atoms)) | 20.13 | ±0.28 | supercell, mesh and strain; the expansion's bar |
| Vibrational entropy (J/(K mol of atoms)) | 21.27 | ±0.04 | supercell, mesh and strain |
| Static bulk modulus (GPa) | 38.9 | ±0.1 | supercell, mesh and strain |
| Bulk modulus, quasi-harmonic over volume (GPa) | 32.0 | ±0.2 | the fit's range |
| Cp (J/(g K)) | 0.996 | ±0.014 | supercell, mesh and strain; the expansion's bar |
| Debye temperature of the hot limit, from the mean square frequency (K) | 727 | not calculated | nothing |

The linear expansion of S34 at 300 K, to first order and in 10⁻⁶/K, is:

| Run | Along a | Along b | Along c | Least principal value | Middle | Greatest |
| --- | --- | --- | --- | --- | --- | --- |
| Main | 27.1 | 27.1 | 23.6 | 23.6 | 27.1 | 27.1 |
| Repeated with other settings | 27.0 | 27.0 | 23.5 | 23.5 | 27.0 | 27.0 |

As a test, six supercells were drawn from the harmonic phonons' own distribution of displacements, with zero-point motion. This is the rms force that the harmonic constants miss in them, as a share of the whole, at the first of 100, 300 and 600 K where it passes 40%. A large share need not shift an element's mean frequency much.

| T (K) | All atoms of S34 | Li | F | Na | Si | Ti |
| --- | --- | --- | --- | --- | --- | --- |
| 300 | 27% | 45% | 28% | 50% | 20% | 20% |
| 600 | 41% | 65% | 42% | 51% | 30% | 29% |

No bar covers anharmonicity beyond the quasi-harmonic level or the functional's error. With the force constants interpolated between the supercell's own wave vectors, S34 has imaginary modes down to 0.40i THz, which are left out of any sum that meets them. At q = (−1/25, 3/25, 6/25) in the conventional cell's reciprocal axes, interpolation gives 0.40i THz, and a supercell that holds that wave vector gives 0.67 THz. So that mode is an artefact of the interpolation. False softness tends to overstate the atoms' thermal motion, and makes other values that hang on the lowest modes less sure. In S34 41% of the rms force at 600 K isn't harmonic, so its values at that temperature and above are rough. For Na in S34 50% of the rms force isn't harmonic at 300 K, so that element's motion is rough from there. No separate long-range electric term is added to the phonons, so the splitting of longitudinal from transverse optical modes is missing at Γ and rough near it. Values above room temperature assume that the phase survives.

